# Simulated properties of Rb3Er2Cl3O12, polymorph S18

The nominal charges in Rb3Er2Cl3O12 are Rb +1, Er +3, Cl +5 and O -2. A structure search gave the polymorphs and their orderings their names. “The learned potential” is the interatomic potential of that search. Our DFT code, like VASP, is a plane-wave DFT code. These logs supplement a report on the compound, whose other calculations supply the inputs that aren't derived here.

S18, an ordered state, as relaxed in r²SCAN+rVV10 with no U, in fractional coordinates:
P1; a 6.218, b 6.267, c 21.264, α 94.5, β 97.9, γ 91.2
Rb 0.990 0.665 0.347
Rb 0.263 0.942 0.860
Rb 0.873 0.131 0.189
Rb 0.473 0.157 0.348
Rb 0.718 0.464 0.861
Rb 0.417 0.615 0.180
Er 0.328 0.488 0.987
Er 0.814 0.586 0.057
Er 0.767 0.012 0.983
Er 0.377 0.063 0.061
Cl 0.977 0.167 0.356
Cl 0.211 0.443 0.855
Cl 0.485 0.654 0.335
Cl 0.369 0.116 0.191
Cl 0.927 0.629 0.191
Cl 0.764 0.963 0.852
O 0.693 0.925 0.074
O 0.182 0.732 0.059
O 0.534 0.405 0.073
O 0.525 0.637 0.612
O 0.439 0.727 0.654
O 0.108 0.814 0.995
O 0.252 0.034 0.537
O 0.273 0.566 0.478
O 0.877 0.582 0.725
O 0.888 0.400 0.547
O 0.418 0.440 0.477
O 0.320 0.144 0.723
O 0.960 0.343 0.984
O 0.450 0.149 0.970
O 0.036 0.262 0.048
O 0.900 0.005 0.625
O 0.822 0.105 0.666
O 0.610 0.668 0.970
O 0.011 0.499 0.589
O 0.682 0.963 0.481
O 0.434 0.301 0.720
O 0.374 0.135 0.578
O 0.812 0.823 0.482
O 0.033 0.701 0.725
Rb has 1 or 2 O at 2.70–3.31 Å (uncounted ones from 3.25); Er has 6 O at 2.14–2.49 Å; O–O contacts of 1.21–1.51 Å.
By those neighbours, no two Rb share an anion; the Er polyhedra share corners and edges with one another and form sheets; no two Cl share an anion. All the bonds between cations and anions together form isolated groups and sheets.

A calculation below may use another cell or other axes, or relax the structure again.

## Magnetism of Rb3Er2Cl3O12, polymorph S18

These runs look for the magnetic ground state. They fix a Hubbard U, try several fillings of the open shells, and go on to compare spin orders where there are any to compare.

Starting structure, polymorph S18, as r²SCAN+rVV10 relaxed it
atoms  volume (Å³ an atom)
40     20.444

Our DFT code, linear response in r²SCAN+U, polymorph S18, in a first state, with U in = Er 4.0 eV, cell repeated 2×1×1
Crystal: 80 atoms, lattice volume = 1635.498 Å³
The response gave no U.

Our DFT code, linear response in r²SCAN+U, polymorph S18, in the lowest state of the search below, with U in = Er 4.0 eV, cell repeated 2×1×1
Crystal: 80 atoms, lattice volume = 1635.498 Å³
The response gave no U.

U by element, polymorph S18. The U used comes from the state before the last search, as the mean over that element's sites, and the last column is how far it moves when recalculated in that search's lowest state
element  U used (eV)  from                           change (eV)
Er       4.0          not calculated: a trial value  no usable value

Occupation-matrix control in r²SCAN+U, polymorph S18, Er with 11 electrons: 63 of 63 starts converged (its two orbital bases give 63 distinct high-spin fillings), and the lowest 10 are listed.

start                                                                         above lowest (eV an ion)  gap (eV)  moments (μB)
↑ x3 y3 z3 x(y2-z2) y(z2-x2) z(x2-y2) xyz, ↓ x3 y3 y(z2-x2) xyz               0.0000                    0.27      O |m| 0.00 to 0.58 Er |m| 2.96 to 2.96
↑ z3 xz2 yz2 z(x2-y2) xyz x(x2-3y2) y(3x2-y2), ↓ yz2 xyz x(x2-3y2) y(3x2-y2)  0.0018                    0.24      O |m| 0.00 to 0.58 Er |m| 2.96 to 2.96
↑ z3 xz2 yz2 z(x2-y2) xyz x(x2-3y2) y(3x2-y2), ↓ yz2 z(x2-y2) xyz x(x2-3y2)   0.0025                    0.23      O |m| 0.00 to 0.57 Er |m| 2.96 to 2.96
↑ z3 xz2 yz2 z(x2-y2) xyz x(x2-3y2) y(3x2-y2), ↓ z3 xz2 z(x2-y2) y(3x2-y2)    0.0053                    0.20      O |m| 0.00 to 0.58 Er |m| 2.96 to 2.96
↑ x3 y3 z3 x(y2-z2) y(z2-x2) z(x2-y2) xyz, ↓ z3 x(y2-z2) z(x2-y2) xyz         0.0083                    0.19      O |m| 0.00 to 0.58 Er |m| 2.96 to 2.96
↑ x3 y3 z3 x(y2-z2) y(z2-x2) z(x2-y2) xyz, ↓ x3 x(y2-z2) y(z2-x2) xyz         0.0085                    0.23      O |m| 0.00 to 0.57 Er |m| 2.96 to 2.96
↑ z3 xz2 yz2 z(x2-y2) xyz x(x2-3y2) y(3x2-y2), ↓ z3 yz2 x(x2-3y2) y(3x2-y2)   0.0101                    0.17      O |m| 0.00 to 0.58 Er |m| 2.96 to 2.96
↑ x3 y3 z3 x(y2-z2) y(z2-x2) z(x2-y2) xyz, ↓ x3 z3 x(y2-z2) z(x2-y2)          0.0111                    0.17      O |m| 0.00 to 0.58 Er |m| 2.96 to 2.96
↑ x3 y3 z3 x(y2-z2) y(z2-x2) z(x2-y2) xyz, ↓ x3 y3 x(y2-z2) z(x2-y2)          0.0120                    0.15      O |m| 0.00 to 0.58 Er |m| 2.96 to 2.96
↑ x3 y3 z3 x(y2-z2) y(z2-x2) z(x2-y2) xyz, ↓ x3 x(y2-z2) z(x2-y2) xyz         0.0207                    0.23      O |m| 0.00 to 0.57 Er |m| 2.96 to 2.96

The routes to the ground state at that U, polymorph S18. Each is named for its start, which the run is free to leave. The fillings tried have the nominal charge's count of electrons, or one within an electron of it. Where none of them beat the state that the search began with, an element's lowest filling is that state's
route                          E (eV)         gap (eV)  moments (μB)
lowest of all                  -88211.32468   0.274     O |m| 0.00 to 0.58 Er +2.96,+2.96,+2.96,-2.96
each element's lowest filling  -88211.27166   0.143     O |m| 0.00 to 0.58 Er +2.96,-2.96,+2.96,+2.96
Our code's search              -88206.02236   0.105     O |m| 0.00 to 0.57 Er -0.99,+1.00,+2.96,-2.96
U-ramping                      not converged            none

Unlike fillings after relaxation of the cell and atoms in r²SCAN+U+D4, polymorph S18. The spin orders are calculated on filling 1
state      atoms  volume (Å³ an atom)  space group  E (eV)        gap (eV)  moments (μB)
filling 1  40     20.845               P1           -88213.30218  0.287     O |m| 0.00 to 0.57 Er +2.96,+2.96,+2.96,+2.96
filling 2  40     20.887               P1           -88213.30046  0.266     O |m| 0.00 to 0.57 Er +2.96,+2.96,+2.96,+2.96

The same in HSE06+D4, polymorph S18
state      E (eV)        gap (eV)  moments (μB)
filling 1  -88061.22591  1.482     O |m| 0.00 to 0.57 Er +2.96,-2.96,+2.96,+2.96
filling 2  -88061.29599  1.653     O |m| 0.00 to 0.57 Er +2.96,+2.96,+2.96,+2.96

The primitive cell to which the supercells and wavevectors below refer, and its spins, polymorph S18
a =   6.2473   0.0014   0.0128  (Å; length 6.247)
b =  -0.1203   6.2932   0.0115  (Å; length 6.294)
c =  -2.9167  -1.6534  21.1992  (Å; length 21.463)
element  fractional position   moment (μB)
O        0.5505 0.6019 0.6135  +0.57
O        0.2059 0.0485 0.5327  +0.57
O        0.2954 0.5738 0.4828  +0.56
O        0.8956 0.6166 0.7231  -0.57
O        0.8865 0.3600 0.5409  -0.56
O        0.3563 0.1337 0.7226  +0.57
O        0.8424 0.0212 0.6269  +0.57
O        0.6384 0.9271 0.4884  -0.56
Er       0.3350 0.4965 0.9867  +2.96
Er       0.8179 0.5856 0.0583  +2.96
Er       0.7748 0.0139 0.9837  +2.96
Er       0.3803 0.0690 0.0614  +2.96

Collinear spin orders in r²SCAN+U, polymorph S18, with the occupation matrices held (which in tests changed such energies by up to about a third), with each oxygen molecule as one spin at its centre: the lowest 14 of 38, each against parallel spins in its own supercell (rows of the matrix on the primitive cell)
supercell    spins                     above parallel (meV a primitive cell)  gap (eV)
100/011/002  udduuuuuududduudduddudud  -472.251                               0.11
101/011/002  uduuduudduuuduududuuuddd  -290.377                               0.14
100/010/001  duudduududdd              -147.034                               0.35
100/010/001  duudduuddddd              -146.343                               0.35
100/010/001  uudddduudddd              -144.033                               0.31
100/010/001  uuddduuuudud              -141.885                               0.28
100/010/001  udududdduddu              -141.874                               0.29
100/010/001  dduduuddudud              -136.479                               0.30
100/010/001  ududududdduu              -126.842                               0.24
100/010/001  ududududuuuu              -126.801                               0.24
100/010/001  uuuududduuuu              -114.989                               0.27
100/010/001  uduuuuuddudu              -111.763                               0.21
100/010/001  uddduddddudu              -111.763                               0.18
100/010/001  udduuudduuuu              -103.690                               0.18
in some unmarked rows a spin has nearly vanished, in that run or in its supercell's parallel start, so their energies don't compare spin orders alone

The order that is called the lowest from here on, polymorph S18
udduuuuuududduudduddudud in 100/011/002
By total energy a primitive cell, a run in another supercell lies below it, because the two supercells' parallel starts differ by more than its lead over that run. Its own supercell's parallel start ended with moments of other sizes, so that lead doesn't compare spin orders, and this order may not be the lowest.

Heisenberg fit, E = −Σ J s·s′ over pairs of unit spins within 9.75 Å, polymorph S18: 35 orders, rms energy 210.972 meV, rms miss of an order that is left out 210.975 meV
pair   distance (Å)  pairs a cell  J (meV)         error (meV)
Er–Er  3.17–3.23     4             not determined
Er–Er  3.79–3.92     4             not determined
Er–Er  4.13–4.23     4             not determined
Er–Er  4.58–4.59     2             not determined
Er–Er  4.82–4.83     2             not determined
Er–Er  6.25–6.29     8             not determined
Er–Er  6.71–6.90     3             not determined
Er–Er  6.93–6.94     2             not determined
Er–Er  7.13–7.33     7             not determined
Er–Er  7.33–7.41     2             not determined
Er–Er  7.55–7.55     1             not determined
Er–Er  7.77–7.77     1             not determined
Er–Er  8.78–8.95     8             not determined
Er–Er  9.09–9.25     4             not determined
Er–Er  9.50–9.55     4             not determined
Er–O   5.90–6.10     3             not determined
Er–O   6.19–6.19     1             not determined
Er–O   7.17–7.28     2             not determined
Er–O   7.37–7.57     8             not determined
Er–O   7.62–7.77     5             not determined
Er–O   8.06–8.06     1             not determined
Er–O   8.34–8.54     4             not determined
Er–O   8.58–8.74     6             not determined
Er–O   8.87–9.02     6             not determined
Er–O   9.07–9.27     10            not determined
Er–O   9.29–9.40     5             not determined
Er–O   9.53–9.72     9             not determined
Er–O   9.75–9.75     2             not determined
O–O    2.86–3.05     3             not determined
O–O    3.22–3.42     5             not determined
O–O    3.43–3.62     10            not determined
O–O    3.64–3.81     6             not determined
O–O    3.88–4.05     8             not determined
O–O    4.31–4.34     3             not determined
O–O    4.58–4.74     6             not determined
O–O    4.95–5.15     2             not determined
O–O    5.17–5.35     4             not determined
O–O    5.37–5.50     3             not determined
O–O    5.58–5.75     3             not determined
O–O    5.80–5.97     7             not determined
O–O    6.02–6.16     8             not determined
O–O    6.22–6.41     27            not determined
O–O    6.44–6.62     6             not determined
O–O    6.68–6.86     4             not determined
O–O    6.88–7.05     7             not determined
O–O    7.10–7.17     4             not determined
O–O    7.33–7.45     7             not determined
O–O    7.54–7.70     9             not determined
O–O    7.75–7.91     4             not determined
O–O    7.96–8.16     4             not determined
O–O    8.19–8.35     9             not determined
O–O    8.39–8.58     10            not determined
O–O    8.59–8.78     19            not determined
O–O    8.94–9.13     12            not determined
O–O    9.16–9.33     13            not determined
O–O    9.37–9.56     16            not determined
O–O    9.64–9.74     5             not determined
a spin had nearly vanished in some of the runs that this fit was given, which can distort the couplings

Our DFT code, HSE06, polymorph S18, the lowest order, run in supercell 100/011/002
Crystal: 80 atoms, lattice volume = 1667.610 Å³
Magnetization: 8.0000 μB (332.0000 up, 324.0000 down)
Absolute magnetization: 56.3794 μB (∫|ρ↑−ρ↓|, with the PAW one-centre terms)
E sigma→0 (E₀):  -176114.262222 eV

Our DFT code, HSE06, polymorph S18, a rival (duudduududdd in 100/010/001), run in supercell 100/011/002
Crystal: 80 atoms, lattice volume = 1667.610 Å³
Magnetization: -4.0000 μB (326.0000 up, 330.0000 down)
Absolute magnetization: 56.9636 μB (∫|ρ↑−ρ↓|, with the PAW one-centre terms)
E sigma→0 (E₀):  -176114.786370 eV

That rival above the lowest order, polymorph S18. It is the closest among the orders that fit one supercell with the lowest, kept their moments before the hybrid and differ from it in the fitted pairs' alignments. The hybrid's difference is rounded to a hundredth of a meV
functional  meV a primitive cell
r²SCAN+U    325.216
HSE06       -262.070
other orders that lie below that rival in r²SCAN+U and weren't run in HSE06: 1, the nearest within 181.874 meV of the lowest
the r²SCAN+U row takes each order's height over its own supercell's parallel start, and one of those runs lost a spin or changed its size, so that row doesn't compare spin orders alone
in the hybrid's run of the lowest order and of the rival, some moments turned over or changed size, so its difference can't be relied on to rank these two orders

No Monte Carlo for polymorph S18, as the fit doesn't determine the couplings: it misses an order that is left out by over two fifths of the rms energy
range of the orders' energies, a spin, over k_B (K): 713
a spin had nearly vanished in some of the runs, so this range can include the cost of losing it, and not only that of turning spins

The lowest order after its own relaxation in r²SCAN+U+D4, polymorph S18. A supercell has its own k-mesh, so this energy doesn't compare with the primitive cell's
state         atoms  volume (Å³ an atom)  space group  E (eV)         gap (eV)  moments (μB)
lowest order  80     20.913               P1           -176426.59875  0.315     O |m| 0.00 to 0.57 Er +2.96,-2.96,+2.96,-2.96,+2.96,-2.96,+2.96,-2.96
runs in which some moments turned over or changed size, to under a third, and which so ended in another state than they started in: this one



Our DFT code, the run with spin–orbit coupling, polymorph S18. Fully relativistic potentials give this energy a zero of its own.
r²SCAN+U gives a shell that isn't half full too little orbital moment, in an f shell by several times, so its orbital and total moments here are unreliable
Magnetization: |M| = 0.0061 μB,  M = (+0.0059, -0.0015, -0.0002) μB
E sigma→0 (E₀):  -176191.793141 eV
--- Hubbard shell moments (per corrected site; Tr N in electrons; μ in μ_B) ---
  shell 0 (Er): Tr N=10.9994  μ_S=(+2.9020, -0.0002, +0.0001)  μ_L=(+0.9764, -0.0027, +0.0019)  μ=(+3.8783, -0.0029, +0.0020)
  shell 1 (Er): Tr N=10.9992  μ_S=(-2.9020, +0.0002, -0.0001)  μ_L=(-0.9763, +0.0029, -0.0019)  μ=(-3.8783, +0.0031, -0.0020)
  shell 2 (Er): Tr N=10.9999  μ_S=(+2.9014, -0.0003, +0.0002)  μ_L=(+0.9732, -0.0071, +0.0035)  μ=(+3.8746, -0.0074, +0.0037)
  shell 3 (Er): Tr N=10.9991  μ_S=(-2.9020, -0.0002, +0.0002)  μ_L=(-0.9737, -0.0046, +0.0042)  μ=(-3.8757, -0.0048, +0.0044)
  shell 4 (Er): Tr N=10.9993  μ_S=(+2.9020, -0.0002, +0.0001)  μ_L=(+0.9765, -0.0026, +0.0019)  μ=(+3.8786, -0.0027, +0.0020)
  (the other shells' lines are left out)

Our DFT code, high-frequency dielectric response in HSE06, polymorph S18
The run left the spins that it started with, so it sets no share of exact exchange, and the final method is HSE06+D4.

On the structure relaxed in HSE06+D4, polymorph S18 (80 atoms, P1, 21.881 Å³ an atom). The gaps are between the points of a coarse k-mesh, and so are upper limits
method and order          E (eV)         gap (eV)  net moment (μB)  moments (μB)
HSE06+D4, lowest order    -176122.95888  1.822     -4.0             O |m| 0.00 to 0.56 Er +2.96,-2.96,+2.96,-2.96,+2.96,-2.96,+2.96,-2.96
HSE06+D4, parallel spins  -176122.50984  1.58      38.0             O |m| 0.00 to 0.56 Er +2.96,+2.96,+2.96,+2.96,+2.96,+2.96,+2.96,+2.96
runs in which some moments turned over or changed size, to under a third, and which so ended in another state than they started in: that relaxation; the first row; the second row
runs in which an O₂ molecule lost its spin, a fault of convergence that leaves the energy too high and can make the gap far too small: the second row
before its relaxations r²SCAN+U gave this order next to no gap, so these gaps come from the relaxations, from the exact exchange or from the coarse mesh

The lowest order's own cell after that relaxation, and its moments over 0.3 μB, polymorph S18. Some moments turned over or were lost in that relaxation, so this is no longer the lowest order
a =  -6.2587  -0.0265  -0.0482  (Å; length 6.259)
b =  -0.1892  12.5797  -0.0374  (Å; length 12.581)
c =   2.9164  -4.5194 -22.1960  (Å; length 22.838)
element  fractional position   moment (μB)
O        0.4998 0.9876 0.3834  +0.55
O        0.5838 0.0115 0.3437  +0.56
O        0.7842 0.7282 0.4554  -0.56
O        0.7251 0.0466 0.5299  +0.56
O        0.1204 0.9326 0.2682  -0.55
O        0.1246 0.9402 0.4629  -0.56
O        0.6135 0.9703 0.5291  +0.55
O        0.6049 0.6838 0.2678  +0.56
O        0.1897 0.7114 0.3784  +0.55
O        0.0761 0.7414 0.3394  +0.56
O        0.0417 0.9782 0.4222  -0.55
O        0.3462 0.2546 0.5285  +0.55
O        0.4949 0.7618 0.2694  +0.55
O        0.6857 0.7678 0.4174  -0.55
O        0.2170 0.1857 0.5280  +0.56
O        0.9754 0.9946 0.2712  -0.55
Er       0.6553 0.7552 0.0103  +2.96
Er       0.1823 0.2605 0.9402  -2.96
Er       0.2167 0.5108 0.0115  +2.96
Er       0.6192 0.0052 0.9388  -2.96
O        0.4917 0.4977 0.3863  -0.55
O        0.6004 0.5044 0.3477  -0.56
O        0.7697 0.2234 0.4501  +0.56
O        0.7206 0.5461 0.5301  -0.56
O        0.1233 0.4466 0.2696  -0.55
O        0.1257 0.4373 0.4653  +0.55
O        0.6165 0.4674 0.5298  -0.55
O        0.6101 0.1886 0.2666  -0.56
O        0.1827 0.2077 0.3754  -0.55
O        0.0781 0.2480 0.3387  -0.56
O        0.0458 0.4790 0.4257  +0.56
O        0.3480 0.7578 0.5288  -0.55
O        0.4921 0.2636 0.2682  -0.55
O        0.6805 0.2745 0.4160  +0.55
O        0.2302 0.6838 0.5279  -0.56
O        0.9680 0.5017 0.2677  -0.56
Er       0.6555 0.2552 0.0103  +2.96
Er       0.1822 0.7605 0.9402  -2.96
Er       0.2168 0.0108 0.0116  +2.96
Er       0.6191 0.5052 0.9388  -2.96

Our DFT code, HSE06+D4, polymorph S18: the lowest order once more, with slower mixing and whole bands filled, since none of the final hybrid runs ended in it. It is on the structure that r²SCAN+U+D4 relaxed, at 500 eV and on a 2×1×1 k-mesh
It didn't reach self-consistency.
the r²SCAN+U+D4 relaxation, whose moments this run starts from, had already left that order, so this isn't a run of the lowest order itself

### Limits

An order is the lowest only among the collinear ones that were tried, and on the one state of the open shells that they started from. Any temperature is for classical spins with fitted couplings. For an open f shell that isn't half filled, those leave out the shell's large anisotropy, and the temperature is no prediction.

## Powder patterns and thermal motion of polymorph S18

DFT here is VASP in r²SCAN+rVV10.

The phonons here are calculated in the learned interatomic potential that was used for the structure search.

A powder pattern is how a laboratory would recognise the phase. The lines' places follow from the cell by Bragg's law, λ = 2d sin θ, and their strengths from the structure factor F = Σ f·exp(−2π² g·U·g)·exp(2πi g·r), summed over the atoms. Here g is the reciprocal vector of length 1/d, r an atom's place, U its tensor of mean square displacements, and f its scattering strength. For X-rays f starts at the atomic number and falls with sin θ/λ, and for neutrons it's a fixed length, which doesn't grow with the atomic number. Both come from standard tables for neutral, natural atoms. The wavelength is set to λ = 1.5406 Å (copper Kα₁) throughout.

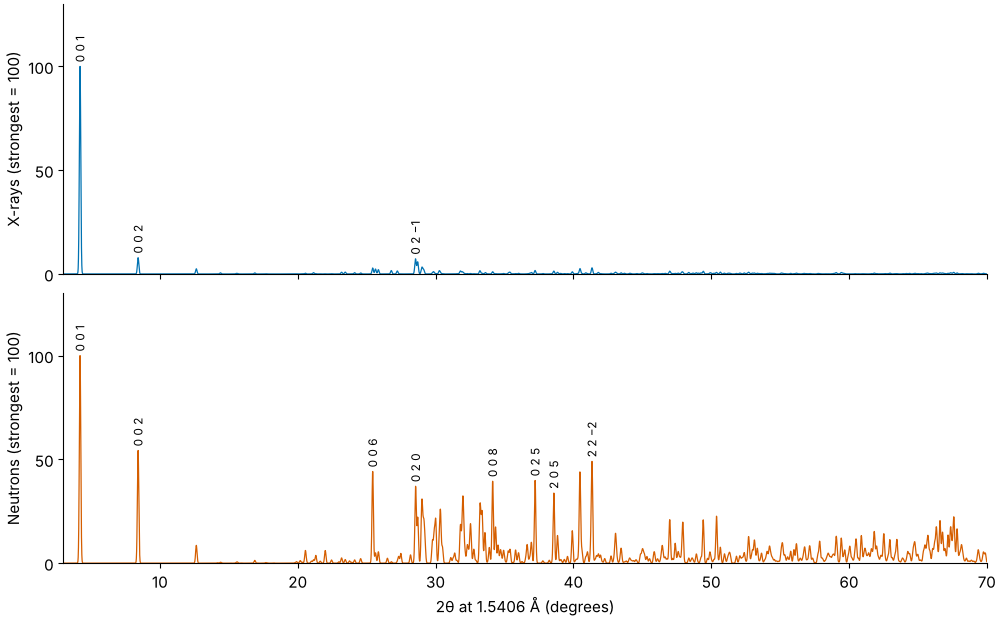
The calculated powder pattern of S18, for X-rays (top) and neutrons (bottom). Lines are given a full width of 0.12°, and some strong peaks are labelled, in the conventional cell of S18, by the reflection that adds the most at their top.

### Polymorph S18

DFT's static cell, in P1, has a = 6.218, b = 6.267 and c = 21.264 Å, with α = 94.5°, β = 97.9° and γ = 91.2°. No thermal expansion could be calculated for it, so that cell is used, and a warm sample's lines would shift.

Its harmonic phonons in the learned potential aren't all real as interpolated, so no thermal factors are applied, and the lines at high angles are too strong.

#### The strongest X-ray line, worked through

For 0 0 1, d = 20.9905 Å, so 2θ = 4.21° and sin θ/λ = 0.0238 per Å. Each element's sum is over its atoms in the calculated cell of 40, and holds their phases.

| Element | f (electrons) | Sum, real part | Imaginary part |
| --- | --- | --- | --- |
| O | 7.95 | −3.198 | −6.943 |
| Cl | 16.89 | 0.808 | 1.919 |
| Rb | 36.73 | 0.928 | 1.933 |
| Er | 67.66 | 3.856 | 0.532 |

Adding f times each sum gives |F| = 295.4 electrons. The line's strength is |F|² times the number of equivalent reflections, 2, times the Lorentz and polarisation factor (1 + cos²2θ)/(sin²θ·cos θ) = 1482.1. Neutrons have the same form without the factor 1 + cos²2θ.

#### Lines

From 2θ = 3.1° to 70°, 374 distinct reflections reach 1% of the strongest for X-rays or for neutrons. These are the 150 strongest. Reflections that overlap are listed apart.

| h k l | d (Å) | 2θ (°) | Equivalents | X-ray F (electrons) | X-ray strength (strongest = 100) | Neutron F (fm) | Neutron strength (strongest = 100) |
| --- | --- | --- | --- | --- | --- | --- | --- |
| 0 0 1 | 20.9905 | 4.21 | 2 | 295.4 | 100.0 | 26.1 | 100.0 |
| 0 0 2 | 10.4953 | 8.42 | 2 | 166.0 | 7.8 | 38.4 | 54.3 |
| 0 0 3 | 6.9968 | 12.64 | 2 | 140.6 | 2.5 | 22.9 | 8.6 |
| 1 1 0 | 4.3165 | 20.56 | 2 | 83.7 | 0.3 | 29.0 | 5.3 |
| −1 1 2 | 4.1659 | 21.31 | 2 | 55.1 | 0.1 | 25.2 | 3.7 |
| 1 −1 2 | 4.0375 | 22.00 | 2 | 38.1 | 0.1 | 33.2 | 6.1 |
| 0 0 6 | 3.4984 | 25.44 | 2 | 310.4 | 2.9 | 102.9 | 44.1 |
| −1 1 4 | 3.4712 | 25.64 | 2 | 285.0 | 2.4 | 34.8 | 5.0 |
| 1 1 3 | 3.4436 | 25.85 | 2 | 268.4 | 2.1 | 36.9 | 5.5 |
| 1 0 −6 | 3.2431 | 27.48 | 2 | 31.4 | 0.0 | 36.0 | 4.7 |
| 0 1 −6 | 3.1637 | 28.18 | 2 | 14.8 | 0.0 | 34.1 | 4.0 |
| 0 2 −1 | 3.1258 | 28.53 | 2 | 413.2 | 4.0 | 58.7 | 11.6 |
| −1 1 5 | 3.1236 | 28.55 | 2 | 226.7 | 1.2 | 44.3 | 6.6 |
| 0 2 0 | 3.1226 | 28.56 | 2 | 317.7 | 2.3 | 77.1 | 19.9 |
| 2 0 −1 | 3.1081 | 28.70 | 2 | 398.7 | 3.7 | 52.2 | 9.0 |
| 1 1 4 | 3.1065 | 28.71 | 2 | 308.6 | 2.2 | 62.4 | 12.9 |
| 2 0 0 | 3.0774 | 28.99 | 2 | 294.7 | 2.0 | 79.3 | 20.4 |
| 2 0 −2 | 3.0717 | 29.05 | 2 | 283.7 | 1.8 | 66.7 | 14.4 |
| 0 2 −2 | 3.0617 | 29.14 | 2 | 287.2 | 1.8 | 72.7 | 17.0 |
| 0 2 1 | 3.0527 | 29.23 | 2 | 42.0 | 0.0 | 54.9 | 9.7 |
| 0 0 7 | 2.9986 | 29.77 | 2 | 130.4 | 0.4 | 57.0 | 10.1 |
| 2 0 1 | 2.9854 | 29.91 | 2 | 102.8 | 0.2 | 65.1 | 13.0 |
| 2 0 −3 | 2.9749 | 30.01 | 2 | 89.7 | 0.2 | 81.0 | 20.0 |
| 1 1 −6 | 2.9499 | 30.27 | 2 | 267.4 | 1.5 | 56.2 | 9.5 |
| 0 2 −3 | 2.9418 | 30.36 | 2 | 154.5 | 0.5 | 87.9 | 23.0 |
| 0 2 2 | 2.9286 | 30.50 | 2 | 74.5 | 0.1 | 50.6 | 7.6 |
| 2 0 2 | 2.8473 | 31.39 | 2 | 45.1 | 0.0 | 41.2 | 4.7 |
| −1 1 6 | 2.8113 | 31.80 | 2 | 274.9 | 1.4 | 79.4 | 17.2 |
| 1 −2 1 | 2.7989 | 31.95 | 2 | 143.5 | 0.4 | 55.2 | 8.3 |
| 2 −1 0 | 2.7955 | 31.99 | 2 | 90.8 | 0.2 | 76.9 | 16.0 |
| 0 1 −7 | 2.7932 | 32.02 | 2 | 91.0 | 0.2 | 51.2 | 7.1 |
| 0 2 −4 | 2.7847 | 32.12 | 2 | 99.8 | 0.2 | 48.7 | 6.4 |
| 0 2 3 | 2.7690 | 32.30 | 2 | 100.5 | 0.2 | 53.7 | 7.7 |
| 2 1 −1 | 2.7609 | 32.40 | 2 | 38.1 | 0.0 | 39.6 | 4.1 |
| 1 2 −2 | 2.7524 | 32.50 | 2 | 55.6 | 0.1 | 49.5 | 6.4 |
| 1 2 0 | 2.7501 | 32.53 | 2 | 49.7 | 0.0 | 37.0 | 3.6 |
| 2 1 −2 | 2.7481 | 32.56 | 2 | 86.8 | 0.1 | 64.3 | 10.8 |
| 1 −2 2 | 2.7302 | 32.78 | 2 | 76.2 | 0.1 | 50.2 | 6.5 |
| 1 −1 6 | 2.6949 | 33.22 | 2 | 298.3 | 1.5 | 93.5 | 22.1 |
| 2 1 −3 | 2.6902 | 33.28 | 2 | 84.8 | 0.1 | 64.3 | 10.4 |
| 1 2 −3 | 2.6851 | 33.34 | 2 | 40.4 | 0.0 | 48.8 | 6.0 |
| 2 0 3 | 2.6818 | 33.38 | 2 | 109.0 | 0.2 | 64.0 | 10.2 |
| 1 2 1 | 2.6808 | 33.40 | 2 | 67.4 | 0.1 | 55.3 | 7.6 |
| 2 0 −5 | 2.6667 | 33.58 | 2 | 84.4 | 0.1 | 75.1 | 13.9 |
| 2 −1 2 | 2.6421 | 33.90 | 2 | 24.3 | 0.0 | 55.7 | 7.5 |
| 1 −2 3 | 2.6244 | 34.14 | 2 | 54.0 | 0.0 | 45.1 | 4.9 |
| 0 0 8 | 2.6238 | 34.14 | 2 | 252.0 | 1.0 | 120.0 | 34.5 |
| 0 2 −5 | 2.6091 | 34.34 | 2 | 54.6 | 0.0 | 61.2 | 8.9 |
| −1 2 3 | 2.6078 | 34.36 | 2 | 70.7 | 0.1 | 61.0 | 8.8 |
| 2 1 −4 | 2.5951 | 34.53 | 2 | 48.2 | 0.0 | 58.6 | 8.0 |
| 1 2 −4 | 2.5825 | 34.71 | 2 | 49.7 | 0.0 | 49.9 | 5.8 |
| −2 1 4 | 2.5660 | 34.94 | 2 | 123.8 | 0.2 | 51.6 | 6.1 |
| 2 1 2 | 2.5422 | 35.28 | 2 | 104.7 | 0.2 | 46.2 | 4.8 |
| 1 1 6 | 2.5331 | 35.41 | 2 | 224.1 | 0.7 | 53.8 | 6.5 |
| 2 0 4 | 2.5057 | 35.81 | 2 | 114.8 | 0.2 | 53.8 | 6.4 |
| 2 0 −6 | 2.4903 | 36.04 | 2 | 137.1 | 0.3 | 39.4 | 3.4 |
| 1 2 3 | 2.4500 | 36.65 | 2 | 69.3 | 0.1 | 64.2 | 8.7 |
| −2 1 5 | 2.4311 | 36.95 | 2 | 150.4 | 0.3 | 55.7 | 6.4 |
| 0 2 −6 | 2.4297 | 36.97 | 2 | 179.5 | 0.4 | 42.4 | 3.7 |
| 1 1 −8 | 2.4137 | 37.22 | 2 | 267.6 | 0.9 | 95.8 | 18.8 |
| 0 2 5 | 2.4133 | 37.23 | 2 | 221.5 | 0.6 | 100.9 | 20.8 |
| 0 0 9 | 2.3323 | 38.57 | 2 | 218.7 | 0.6 | 76.7 | 11.3 |
| −1 2 5 | 2.3314 | 38.59 | 2 | 79.3 | 0.1 | 56.3 | 6.1 |
| 2 0 5 | 2.3310 | 38.59 | 2 | 248.8 | 0.7 | 94.3 | 17.0 |
| 2 0 −7 | 2.3161 | 38.85 | 2 | 255.5 | 0.8 | 80.4 | 12.2 |
| 2 1 4 | 2.2755 | 39.57 | 2 | 122.0 | 0.2 | 42.1 | 3.2 |
| 0 2 −7 | 2.2564 | 39.92 | 2 | 304.5 | 1.0 | 93.1 | 15.6 |
| 2 −2 0 | 2.2271 | 40.47 | 2 | 432.7 | 2.0 | 148.1 | 38.5 |
| −2 2 1 | 2.2248 | 40.51 | 2 | 257.8 | 0.7 | 64.4 | 7.3 |
| 1 −1 8 | 2.2189 | 40.63 | 2 | 124.2 | 0.2 | 56.2 | 5.5 |
| −2 2 2 | 2.1981 | 41.03 | 2 | 35.1 | 0.0 | 48.8 | 4.1 |
| −1 2 6 | 2.1861 | 41.26 | 2 | 75.5 | 0.1 | 62.1 | 6.6 |
| 2 2 −2 | 2.1816 | 41.35 | 2 | 450.0 | 2.1 | 148.7 | 37.4 |
| 2 2 −1 | 2.1815 | 41.35 | 2 | 283.6 | 0.8 | 76.4 | 9.9 |
| 2 0 6 | 2.1650 | 41.68 | 2 | 96.0 | 0.1 | 45.3 | 3.4 |
| 2 0 −8 | 2.1511 | 41.97 | 2 | 104.3 | 0.1 | 45.7 | 3.4 |
| 0 0 10 | 2.0991 | 43.06 | 2 | 278.5 | 0.7 | 90.7 | 13.0 |
| 0 2 7 | 2.0801 | 43.47 | 2 | 227.5 | 0.5 | 60.0 | 5.6 |
| 2 −2 4 | 2.0187 | 44.86 | 2 | 48.9 | 0.0 | 51.2 | 3.8 |
| 2 0 7 | 2.0113 | 45.04 | 2 | 166.9 | 0.2 | 49.4 | 3.6 |
| −2 1 8 | 2.0064 | 45.15 | 2 | 31.2 | 0.0 | 49.2 | 3.5 |
| −1 3 1 | 1.9761 | 45.88 | 2 | 98.7 | 0.1 | 52.7 | 3.9 |
| 1 3 0 | 1.9534 | 46.45 | 2 | 115.8 | 0.1 | 54.7 | 4.1 |
| 0 2 8 | 1.9329 | 46.97 | 2 | 259.2 | 0.5 | 80.8 | 8.8 |
| 3 1 0 | 1.9312 | 47.01 | 2 | 63.9 | 0.0 | 50.9 | 3.5 |
| −2 2 6 | 1.9169 | 47.39 | 2 | 188.5 | 0.3 | 84.4 | 9.5 |
| 2 2 −7 | 1.8961 | 47.94 | 2 | 194.7 | 0.3 | 63.8 | 5.3 |
| 2 2 4 | 1.8957 | 47.95 | 2 | 178.7 | 0.2 | 89.3 | 10.4 |
| 2 −2 6 | 1.8427 | 49.42 | 2 | 277.0 | 0.5 | 120.3 | 18.0 |
| 2 2 −8 | 1.8096 | 50.39 | 2 | 306.3 | 0.6 | 119.5 | 17.2 |
| 2 2 5 | 1.8091 | 50.40 | 2 | 83.9 | 0.0 | 54.3 | 3.6 |
| −3 1 6 | 1.8007 | 50.65 | 2 | 218.5 | 0.3 | 55.4 | 3.7 |
| 3 1 3 | 1.7909 | 50.95 | 2 | 244.7 | 0.4 | 54.1 | 3.5 |
| 1 3 4 | 1.7625 | 51.83 | 2 | 199.4 | 0.2 | 54.0 | 3.3 |
| −2 2 8 | 1.7356 | 52.70 | 2 | 212.7 | 0.3 | 84.4 | 8.0 |
| −3 1 7 | 1.7339 | 52.75 | 2 | 192.8 | 0.2 | 65.5 | 4.8 |
| 3 1 4 | 1.7266 | 52.99 | 2 | 201.8 | 0.2 | 65.7 | 4.8 |
| 2 2 6 | 1.7218 | 53.15 | 2 | 224.4 | 0.3 | 74.6 | 6.1 |
| 1 1 −12 | 1.7161 | 53.34 | 2 | 206.7 | 0.2 | 57.2 | 3.6 |
| 1 3 5 | 1.6946 | 54.07 | 2 | 179.8 | 0.2 | 55.4 | 3.3 |
| 3 1 −8 | 1.6870 | 54.34 | 2 | 206.3 | 0.2 | 55.5 | 3.3 |
| 1 3 −8 | 1.6662 | 55.07 | 2 | 225.9 | 0.3 | 60.5 | 3.8 |
| −3 1 8 | 1.6634 | 55.17 | 2 | 191.1 | 0.2 | 69.5 | 5.0 |
| 3 1 5 | 1.6584 | 55.36 | 2 | 171.8 | 0.2 | 56.9 | 3.3 |
| −2 2 9 | 1.6469 | 55.77 | 2 | 205.1 | 0.2 | 64.8 | 4.3 |
| 2 3 2 | 1.6410 | 55.99 | 2 | 81.8 | 0.0 | 61.0 | 3.8 |
| 2 2 7 | 1.6360 | 56.18 | 2 | 238.8 | 0.3 | 71.3 | 5.1 |
| 0 3 −9 | 1.6198 | 56.79 | 2 | 106.9 | 0.1 | 80.5 | 6.4 |
| 1 −3 8 | 1.6114 | 57.11 | 2 | 180.6 | 0.2 | 74.8 | 5.5 |
| 2 −1 10 | 1.6097 | 57.18 | 2 | 128.4 | 0.1 | 68.0 | 4.5 |
| 2 1 −12 | 1.5924 | 57.86 | 2 | 102.3 | 0.1 | 71.0 | 4.9 |
| −3 1 9 | 1.5917 | 57.89 | 2 | 131.7 | 0.1 | 77.8 | 5.8 |
| 2 −2 9 | 1.5768 | 58.49 | 2 | 129.4 | 0.1 | 65.1 | 4.0 |
| 0 4 −2 | 1.5629 | 59.06 | 2 | 330.8 | 0.5 | 100.8 | 9.5 |
| 0 4 0 | 1.5613 | 59.13 | 2 | 33.6 | 0.0 | 62.0 | 3.6 |
| 4 0 −2 | 1.5540 | 59.43 | 2 | 305.0 | 0.4 | 92.5 | 7.9 |
| 2 0 11 | 1.5286 | 60.52 | 2 | 62.5 | 0.0 | 107.9 | 10.5 |
| 2 0 −13 | 1.5202 | 60.89 | 2 | 34.8 | 0.0 | 106.1 | 10.0 |
| −4 1 2 | 1.5150 | 61.12 | 2 | 65.2 | 0.0 | 60.8 | 3.3 |
| 2 −1 11 | 1.5132 | 61.20 | 2 | 100.8 | 0.0 | 66.1 | 3.9 |
| −4 1 3 | 1.5083 | 61.42 | 2 | 64.5 | 0.0 | 70.4 | 4.4 |
| 0 0 14 | 1.4993 | 61.83 | 2 | 295.9 | 0.4 | 108.6 | 10.3 |
| 2 −2 10 | 1.4954 | 62.01 | 2 | 207.7 | 0.2 | 76.0 | 5.0 |
| 0 2 −13 | 1.4843 | 62.53 | 2 | 66.1 | 0.0 | 124.3 | 13.2 |
| 2 2 −12 | 1.4750 | 62.97 | 2 | 219.3 | 0.2 | 104.2 | 9.2 |
| 0 4 4 | 1.4643 | 63.48 | 2 | 118.9 | 0.1 | 92.1 | 7.1 |
| 4 1 2 | 1.4382 | 64.77 | 2 | 203.9 | 0.2 | 94.2 | 7.2 |
| 0 4 5 | 1.4260 | 65.39 | 2 | 55.5 | 0.0 | 67.7 | 3.7 |
| 4 0 4 | 1.4236 | 65.51 | 2 | 181.0 | 0.1 | 98.5 | 7.8 |
| 1 −4 6 | 1.4212 | 65.64 | 2 | 115.6 | 0.0 | 78.4 | 4.9 |
| 4 1 −7 | 1.4195 | 65.73 | 2 | 179.8 | 0.1 | 96.5 | 7.4 |
| 4 0 −8 | 1.4168 | 65.87 | 2 | 197.4 | 0.1 | 82.6 | 5.4 |
| −4 1 7 | 1.4134 | 66.05 | 2 | 185.8 | 0.1 | 68.4 | 3.7 |
| 2 −4 0 | 1.4103 | 66.21 | 2 | 216.7 | 0.2 | 99.8 | 7.9 |
| 2 −4 1 | 1.4080 | 66.33 | 2 | 294.6 | 0.3 | 122.2 | 11.8 |
| −4 2 1 | 1.4031 | 66.59 | 2 | 286.0 | 0.3 | 132.5 | 13.8 |
| −4 2 2 | 1.4023 | 66.64 | 2 | 157.5 | 0.1 | 64.1 | 3.2 |
| 2 2 10 | 1.4005 | 66.74 | 2 | 55.1 | 0.0 | 65.3 | 3.3 |
| 0 0 15 | 1.3994 | 66.80 | 2 | 272.9 | 0.3 | 116.4 | 10.6 |
| 0 4 −8 | 1.3923 | 67.18 | 2 | 283.8 | 0.3 | 121.1 | 11.4 |
| 0 2 13 | 1.3889 | 67.37 | 2 | 292.1 | 0.3 | 125.0 | 12.1 |
| 2 4 −2 | 1.3876 | 67.44 | 2 | 234.9 | 0.2 | 82.9 | 5.3 |
| 4 1 −8 | 1.3862 | 67.52 | 2 | 168.3 | 0.1 | 82.3 | 5.2 |
| 2 4 −3 | 1.3849 | 67.59 | 2 | 323.5 | 0.4 | 117.1 | 10.5 |
| 2 4 −1 | 1.3843 | 67.62 | 2 | 43.2 | 0.0 | 81.9 | 5.1 |
| 4 2 −3 | 1.3802 | 67.85 | 2 | 315.6 | 0.3 | 126.9 | 12.3 |
| −4 1 8 | 1.3773 | 68.01 | 2 | 62.0 | 0.0 | 69.5 | 3.7 |
| 4 2 −1 | 1.3748 | 68.15 | 2 | 25.2 | 0.0 | 66.3 | 3.3 |
| 2 0 13 | 1.3538 | 69.36 | 2 | 230.7 | 0.2 | 67.4 | 3.4 |
| 1 −4 8 | 1.3447 | 69.90 | 2 | 103.6 | 0.0 | 74.3 | 4.0 |

### Limits

Texture, absorption, anomalous scattering and diffuse scattering are left out. The peaks' angles have no error bar, since the learned potential's relaxed structure is too far from DFT's for their lines to be compared. No thermal factors or expansion could be calculated for S18, since too many of its interpolated phonons in the learned potential are imaginary. The neutron pattern is the nuclei's alone, with no magnetic lines.
